# Simulated properties of K3Np5Br28, polymorph S15

The nominal charges in K3Np5Br28 are K +1, Np +5 and Br -1. A structure search gave the polymorphs and their orderings their names. PET-MAD and PET-OMat are open learned potentials, and are named wherever they're used. Our DFT code, like VASP, is a plane-wave DFT code. These logs supplement a report on the compound, whose other calculations supply the inputs that aren't derived here.

S15, an ordered state, as partly relaxed in r²SCAN+rVV10 with no U, in fractional coordinates:
P1; a 7.172, b 13.529, c 14.897, α 102.7, β 91.6, γ 94.8
K 0.172 0.109 0.467
K 0.848 0.710 0.433
K 0.238 0.100 0.141
Np 0.709 0.114 0.953
Np 0.099 0.382 0.345
Np 0.705 0.099 0.666
Np 0.290 0.832 0.257
Np 0.700 0.616 0.723
Br 0.372 0.009 0.922
Br 0.053 0.211 0.969
Br 0.815 0.988 0.056
Br 0.589 0.253 0.091
Br 0.596 0.233 0.828
Br 0.301 0.839 0.081
Br 0.402 0.278 0.345
Br 0.517 0.755 0.669
Br 0.507 0.010 0.303
Br 0.395 0.547 0.790
Br 0.901 0.200 0.288
Br 0.834 0.986 0.792
Br 0.880 0.473 0.770
Br 0.782 0.471 0.331
Br 0.275 0.835 0.439
Br 0.820 0.955 0.524
Br 0.607 0.493 0.565
Br 0.059 0.370 0.519
Br 0.587 0.724 0.245
Br 0.044 0.205 0.688
Br 0.164 0.393 0.175
Br 0.361 0.001 0.656
Br 0.988 0.937 0.276
Br 0.793 0.737 0.882
Br 0.004 0.687 0.652
Br 0.290 0.563 0.408
Br 0.059 0.664 0.216
Br 0.588 0.217 0.556
K has 7 or 10 Br at 3.25–3.97 Å; Np has 6 Br at 2.60–2.86 Å.
By those neighbours, the K polyhedra share edges and faces with one another and form isolated groups; the Np polyhedra share edges with one another and form isolated groups. All the bonds between cations and anions together form a three-dimensional network.

A calculation below may use another cell or other axes, or relax the structure again.

## Magnetism of K3Np5Br28, polymorph S15

These runs look for the magnetic ground state. They fix a Hubbard U, try several fillings of the open shells, and go on to compare spin orders where there are any to compare.

Starting structure, polymorph S15, from a relaxation in r²SCAN+rVV10 that didn't meet its tolerances
atoms  volume (Å³ an atom)
36     38.995

Our DFT code, linear response in r²SCAN+U, polymorph S15, in a first state, with U in = Np 4.0 eV, cell repeated 1×1×1
Crystal: 36 atoms, lattice volume = 1403.816 Å³
Np (atom 31 and its equivalents): n₀ = 3.6652, χ₀ = -0.3046 eV⁻¹, χ = -0.1552 eV⁻¹, U = 3.162 eV
Np (atom 32 and its equivalents): n₀ = 3.6783, χ₀ = -0.4471 eV⁻¹, χ = -0.1759 eV⁻¹, U = 3.447 eV
Np (atom 33 and its equivalents): n₀ = 3.6574, χ₀ = -0.3044 eV⁻¹, χ = -0.1552 eV⁻¹, U = 3.157 eV
Np (atom 34 and its equivalents): n₀ = 3.6901, χ₀ = -0.4684 eV⁻¹, χ = -0.1767 eV⁻¹, U = 3.524 eV
Np (atom 35 and its equivalents): n₀ = 3.7664, χ₀ = -0.6315 eV⁻¹, χ = -0.1824 eV⁻¹, U = 3.899 eV

Our DFT code, linear response in r²SCAN+U, polymorph S15, in the lowest state of the search below, with U in = Np 3.44 eV, cell repeated 1×1×1
Crystal: 36 atoms, lattice volume = 1403.816 Å³
Np (atom 31 and its equivalents): n₀ = 3.7009, χ₀ = -0.3287 eV⁻¹, χ = -0.1594 eV⁻¹, U = 3.232 eV
Np (atom 32 and its equivalents): n₀ = 3.7228, χ₀ = -0.5455 eV⁻¹, χ = -0.1857 eV⁻¹, U = 3.551 eV
Np (atom 33 and its equivalents): n₀ = 3.6943, χ₀ = -0.3253 eV⁻¹, χ = -0.1593 eV⁻¹, U = 3.204 eV
Np (atom 34 and its equivalents): n₀ = 3.7006, χ₀ = -0.5265 eV⁻¹, χ = -0.1807 eV⁻¹, U = 3.636 eV
Np (atom 35 and its equivalents): n₀ = 3.7706, χ₀ = -0.7234 eV⁻¹, χ = -0.1900 eV⁻¹, U = 3.880 eV



Occupation-matrix control in r²SCAN+U, polymorph S15, Np with 3 electrons on four of the cell's five Np ions, over which the whole cell's energy is shared, while the others start as they last ended: 64 of 64 starts converged (its two orbital bases give 63 distinct high-spin fillings), and the lowest 10 are listed
start                        above lowest (eV an ion)  gap (eV)  moments (μB)
↑ y3 x(y2-z2) xyz, ↓ none    0.0000                    0.05      Br |m| 0.03 to 0.25 Np |m| 2.59 to 2.94
↑ z3 y(z2-x2) xyz, ↓ none    0.0000                    0.05      Br |m| 0.03 to 0.25 Np |m| 2.59 to 2.94
↑ z3 yz2 xyz, ↓ none         0.0000                    0.05      Br |m| 0.03 to 0.25 Np |m| 2.59 to 2.94
↑ z3 xz2 xyz, ↓ none         0.0000                    0.05      Br |m| 0.03 to 0.25 Np |m| 2.59 to 2.94
↑ x3 y3 xyz, ↓ none          0.0000                    0.05      Br |m| 0.03 to 0.25 Np |m| 2.59 to 2.94
↑ x3 z3 xyz, ↓ none          0.0000                    0.05      Br |m| 0.03 to 0.25 Np |m| 2.59 to 2.94
↑ x3 z3 y(z2-x2), ↓ none     0.0000                    0.05      Br |m| 0.03 to 0.25 Np |m| 2.59 to 2.94
↑ xz2 yz2 xyz, ↓ none        0.0018                    0.00      Br |m| 0.04 to 0.25 Np |m| 2.59 to 2.94
↑ xz2 xyz y(3x2-y2), ↓ none  0.0018                    0.00      Br |m| 0.04 to 0.25 Np |m| 2.59 to 2.94
↑ z3 xyz y(3x2-y2), ↓ none   0.0018                    0.00      Br |m| 0.04 to 0.25 Np |m| 2.59 to 2.94

Occupation-matrix control in r²SCAN+U, polymorph S15, Np with 2 electrons on one of the cell's five Np ions, over which the whole cell's energy is shared, while the others start as they last ended: 37 of 37 starts converged, and the lowest 33 end within 1 meV an ion of each other
above lowest (eV an ion)  gap (eV)  moments (μB)
0.0000                    0.07      Br |m| 0.04 to 0.26 Np |m| 2.59 to 2.94

The routes to the ground state at that U, polymorph S15. Each is named for its start, which the run is free to leave. The fillings tried have the nominal charge's count of electrons, or one within an electron of it. Where none of them beat the state that the search began with, an element's lowest filling is that state's
route                          E (eV)         gap (eV)  moments (μB)
lowest of all                  -155730.49598  0.052     Br |m| 0.03 to 0.25 Np +2.92,+2.73,+2.94,+2.72,+2.59
each element's lowest filling  -155730.49593  0.052     Br |m| 0.03 to 0.25 Np +2.92,+2.73,+2.94,+2.72,+2.59
Our code's search              -155730.47601  0.045     Br |m| 0.04 to 0.25 Np +2.92,+2.73,+2.94,+2.77,+2.59
U-ramping                      not converged            none

Unlike fillings after relaxation of the cell and atoms in r²SCAN+U+D4, polymorph S15. The spin orders are calculated on filling 1
state                      atoms  volume (Å³ an atom)  space group  E (eV)         gap (eV)  moments (μB)
filling 1 (stopped short)  36     38.995               P1           -155733.52855  0.041     Br |m| 0.03 to 0.25 Np +2.91,+2.73,+2.93,+2.71,+2.59
filling 2 (stopped short)  36     38.995               P1           -155733.51245  0.023     Br |m| 0.03 to 0.25 Np +2.91,+2.74,+2.93,+2.74,+2.59

The primitive cell to which the supercells and wavevectors below refer, and its spins, polymorph S15
a =   7.1716  -0.1042  -0.0377  (Å; length 7.172)
b =  -0.9314  13.4911  -0.3815  (Å; length 13.529)
c =  -0.3722  -2.8911  14.6089  (Å; length 14.897)
element  fractional position   moment (μB)
Np       0.7105 0.1147 0.9532  +2.91
Np       0.0994 0.3833 0.3454  +2.73
Np       0.7052 0.1002 0.6650  +2.93
Np       0.2888 0.8322 0.2565  +2.71
Np       0.7022 0.6154 0.7227  +2.59

The order that is called the lowest from here on, polymorph S15
uuuuu in 100/010/001

Heisenberg fit, E = −Σ J s·s′ over pairs of unit spins within 7.0 Å, polymorph S15: 26 orders, rms energy 57.460 meV, rms miss of an order that is left out 37.950 meV
pair   distance (Å)  pairs a cell  J (meV)         error (meV)
Np–Np  4.25–4.25     1             5.382           6.745
Np–Np  6.54–6.54     1             9.420           5.479
Np–Np  6.58–6.58     1             6.382           5.123
Np–Np  6.65–6.65     1             3.002           5.184
Np–Np  6.80–6.80     1             not determined
Np–Np  6.83–6.83     2             4.692           3.505
Np–Np  6.87–6.87     1             not determined
Np–Np  6.99–6.99     1             not determined

Our DFT code, HSE06, polymorph S15, the lowest order, run in supercell 100/010/002
Crystal: 72 atoms, lattice volume = 2807.631 Å³
Magnetization: 20.0000 μB (308.0000 up, 288.0000 down)
Absolute magnetization: 34.5124 μB (∫|ρ↑−ρ↓|, with the PAW one-centre terms)
E sigma→0 (E₀):  -310920.780790 eV

Our DFT code, HSE06, polymorph S15, a rival (uddddduuuu in 100/010/002), run in supercell 100/010/002
Crystal: 72 atoms, lattice volume = 2807.631 Å³
Magnetization: 0.0000 μB (298.0000 up, 298.0000 down)
Absolute magnetization: 34.3832 μB (∫|ρ↑−ρ↓|, with the PAW one-centre terms)
E sigma→0 (E₀):  -310920.776045 eV

That rival above the lowest order, polymorph S15. It is the closest among the orders that fit one supercell with the lowest, kept their moments before the hybrid and differ from it in the fitted pairs' alignments. The hybrid's difference is rounded to a hundredth of a meV
functional  meV a primitive cell
r²SCAN+U    4.070
HSE06       2.370
a hybrid run here has next to no gap, so its net moment needn't follow its count of spins, and the difference can include a change of band filling

No Monte Carlo for polymorph S15, as the fit doesn't determine the couplings: it misses an order that is left out by over two fifths of the rms energy
range of the orders' energies, a spin, over k_B (K): 220

The lowest order after its own relaxation in r²SCAN+U+D4, polymorph S15
state                         atoms  volume (Å³ an atom)  space group  E (eV)         gap (eV)  moments (μB)
lowest order (stopped short)  36     38.995               P1           -155733.52855  0.042     Br |m| 0.03 to 0.25 Np +2.91,+2.73,+2.93,+2.71,+2.59



Our DFT code, the run with spin–orbit coupling, polymorph S15. Fully relativistic potentials give this energy a zero of its own.
r²SCAN+U gives a shell that isn't half full too little orbital moment, in an f shell by several times, so its orbital and total moments here are unreliable
Magnetization: |M| = 9.7533 μB,  M = (+9.7531, +0.0439, -0.0478) μB
E sigma→0 (E₀):  -155490.987182 eV
E sigma→0 (E₀):  -155490.987187 eV
--- Hubbard shell moments (per corrected site; Tr N in electrons; μ in μ_B) ---
  shell 0 (Np): Tr N=3.6693  μ_S=(+2.9257, +0.0032, -0.0005)  μ_L=(-1.4528, -0.0237, +0.0075)  μ=(+1.4729, -0.0205, +0.0070)
  shell 1 (Np): Tr N=3.6548  μ_S=(+2.6907, +0.0003, -0.0119)  μ_L=(-1.5479, +0.0097, -0.0431)  μ=(+1.1429, +0.0100, -0.0550)
  shell 2 (Np): Tr N=3.6640  μ_S=(+2.9384, +0.0027, +0.0000)  μ_L=(-1.4444, -0.0389, -0.0102)  μ=(+1.4940, -0.0362, -0.0102)
  shell 3 (Np): Tr N=3.6543  μ_S=(+2.6639, +0.0100, +0.0041)  μ_L=(-1.5970, -0.0834, +0.0101)  μ=(+1.0669, -0.0734, +0.0143)
  shell 4 (Np): Tr N=3.7064  μ_S=(+2.5295, -0.0029, +0.0058)  μ_L=(-1.4414, +0.0239, -0.0298)  μ=(+1.0881, +0.0210, -0.0240)

### Limits

An order is the lowest only among the collinear ones that were tried, and on the one state of the open shells that they started from. Any temperature is for classical spins with fitted couplings. For an open f shell that isn't half filled, those leave out the shell's large anisotropy, and the temperature is no prediction.

## Inelastic neutron scattering of polymorph S15

The potential here is PET-OMat (pet-omat-s v1.0.0), an open one that learned PBE and covers these elements. It has no spin–orbit coupling, and no bar covers that. Np is given a mass of 237.05, and the heat and damage of radioactive decay are left out.

A neutron that creates a phonon loses that phonon's energy, so the scattering at each momentum transfer Q maps the spectrum. For one mode of angular frequency ω and eigenvector e, the strength is |Σ b·exp(−Q·U·Q/2)·(Q·e)/√m|²·(n + 1)·ħ/(2ω). Σ runs over the primitive cell's N atoms, b is the natural element's coherent scattering length in pymatgen's table, U the atom's mean square displacement, m its mass and n the mode's occupation. The dynamical matrix is taken at Q with the atoms' positions in its phases, so e already holds the phase factor through which the atoms interfere. S(Q, E) is the sum of the strengths in an energy bin, averaged over the directions of Q, and divided by N and by the bin's width. Modes under 0.1 THz are left out.

### Polymorph S15

The phonons are PET-OMat's, from a supercell of 144 atoms. In each of 40 shells of Q, 0.25 1/Å thick, 100 vectors were drawn at random. The table gives S(Q, E) in thousandths of fm² per meV and atom, averaged over ranges of Q in 1/Å. Empty rows are skipped. Below the optical modes the scattering comes from few of the vectors, and is the least sure. Warming fills the low modes, but its thermal factor also weakens every one-phonon line, so the warm spectrum can lie under the cold one at high energies.

| Energy (meV) | 20 K, Q 0 to 2 | 20 K, Q 2 to 4 | 20 K, Q 4 to 6 | 20 K, Q 6 to 8 | 20 K, Q 8 to 10 | 300 K, Q 2 to 10 |
| --- | --- | --- | --- | --- | --- | --- |
| 0.0 to 0.7 | 107.4 | 985.3 | 2010.5 | 2813.4 | 3150.7 | 1205.7 |
| 0.7 to 1.4 | 220.3 | 1775.1 | 3780.1 | 5060.0 | 5528.5 | 1871.8 |
| 1.4 to 2.2 | 82.4 | 677.1 | 1362.6 | 1999.4 | 2303.7 | 696.1 |
| 2.2 to 2.9 | 52.0 | 392.1 | 819.5 | 1150.8 | 1404.6 | 359.3 |
| 2.9 to 3.6 | 25.6 | 192.3 | 410.0 | 605.2 | 700.0 | 147.2 |
| 3.6 to 4.3 | 15.0 | 102.5 | 220.5 | 308.8 | 380.1 | 74.0 |
| 4.3 to 5.1 | 1.9 | 10.6 | 23.0 | 32.3 | 41.1 | 6.6 |
| 5.1 to 5.8 | 9.1 | 67.1 | 147.6 | 225.0 | 275.3 | 40.5 |
| 5.8 to 6.5 | 10.8 | 71.3 | 153.4 | 223.8 | 250.8 | 30.9 |
| 6.5 to 7.2 | 18.3 | 118.6 | 256.1 | 358.3 | 364.6 | 39.7 |
| 7.2 to 8.0 | 8.7 | 70.0 | 155.5 | 231.4 | 250.0 | 29.1 |
| 8.0 to 8.7 | 10.3 | 78.0 | 179.6 | 253.7 | 293.2 | 32.6 |
| 8.7 to 9.4 | 13.2 | 92.1 | 221.6 | 314.4 | 364.2 | 35.1 |
| 9.4 to 10.1 | 15.9 | 114.8 | 260.0 | 366.3 | 406.6 | 36.5 |
| 10.1 to 10.9 | 8.4 | 60.4 | 140.9 | 201.4 | 225.4 | 22.0 |
| 10.9 to 11.6 | 5.5 | 32.3 | 74.6 | 109.2 | 120.1 | 9.6 |
| 13.0 to 13.7 | 1.7 | 8.8 | 21.0 | 36.7 | 45.7 | 3.7 |
| 13.7 to 14.5 | 1.5 | 9.8 | 20.9 | 36.1 | 44.3 | 3.7 |
| 16.6 to 17.4 | 2.8 | 16.5 | 35.5 | 56.0 | 71.7 | 5.6 |
| 18.8 to 19.5 | 3.4 | 19.6 | 43.2 | 68.2 | 84.1 | 6.5 |
| 19.5 to 20.3 | 2.6 | 17.7 | 43.4 | 60.9 | 76.4 | 5.0 |
| 20.3 to 21.0 | 2.3 | 13.6 | 32.0 | 47.8 | 52.7 | 2.4 |
| 21.0 to 21.7 | 2.2 | 11.9 | 30.4 | 41.7 | 52.1 | 2.6 |
| 21.7 to 22.4 | 0.6 | 2.6 | 6.0 | 7.6 | 8.3 | 0.3 |
| 22.4 to 23.2 | 1.5 | 6.3 | 16.4 | 25.0 | 29.5 | 1.6 |
| 23.2 to 23.9 | 2.7 | 10.9 | 26.6 | 40.3 | 52.0 | 2.9 |
| 23.9 to 24.6 | 1.7 | 7.1 | 17.5 | 28.8 | 35.8 | 2.1 |
| 24.6 to 25.3 | 1.7 | 7.2 | 16.2 | 27.9 | 36.6 | 2.5 |
| 25.3 to 26.0 | 4.2 | 14.8 | 36.4 | 67.1 | 88.1 | 4.3 |
| 26.0 to 26.8 | 1.6 | 6.7 | 16.0 | 29.6 | 35.3 | 1.9 |
| 26.8 to 27.5 | 2.3 | 8.8 | 19.1 | 33.4 | 36.8 | 1.5 |
| 27.5 to 28.2 | 2.1 | 7.3 | 15.4 | 23.8 | 24.7 | 0.7 |

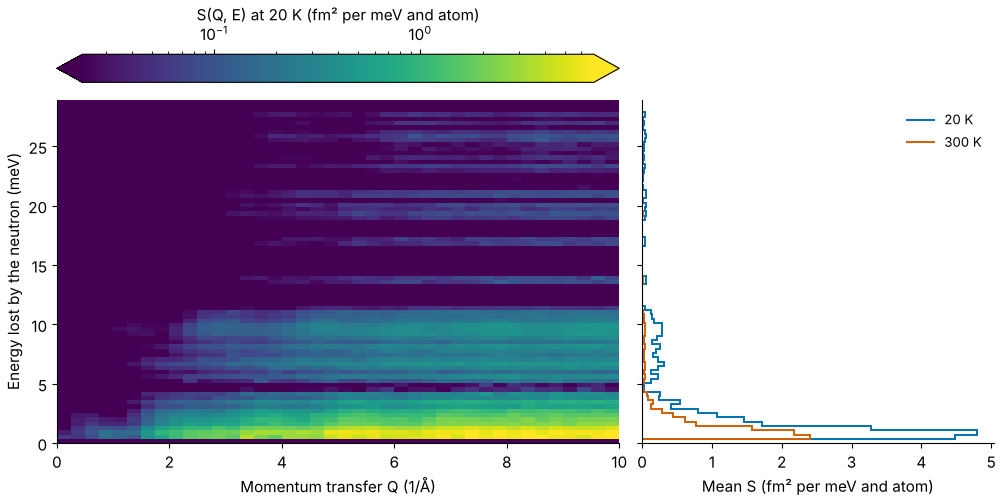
The coherent one-phonon scattering by a powder of S15 at 20 K (left, on a logarithmic scale), and its mean over Q from 2 to 10 1/Å at two temperatures (right). The speckle comes from sampling 100 vectors in each shell of Q.

These are the peaks of the mean spectrum at 20 K. A peak is a bin, 0.36 meV wide, that stands over three combined standard errors above the dip between it and any higher one. The search starts after the first bin that lies wholly above 0.1 THz, and at most the ten highest are listed. The spectrum is highest at 0.9 meV, with S = 4.7940 ±0.0695, but that bin doesn't pass this test, so the table omits it.

| Energy (meV) | THz | S (fm² per meV and atom) | Standard error of S over ten batches of directions |
| --- | --- | --- | --- |
| 3.4 | 0.83 | 0.5422 | ±0.0084 |
| 5.6 | 1.36 | 0.2341 | ±0.0046 |
| 6.7 | 1.62 | 0.3193 | ±0.0053 |
| 8.1 | 1.97 | 0.2616 | ±0.0032 |
| 9.2 | 2.23 | 0.2880 | ±0.0030 |
| 13.6 | 3.28 | 0.0561 | ±0.0022 |
| 19.4 | 4.68 | 0.0627 | ±0.0008 |
| 20.1 | 4.86 | 0.0573 | ±0.0015 |
| 20.8 | 5.03 | 0.0614 | ±0.0009 |
| 25.9 | 6.26 | 0.0574 | ±0.0016 |

### Limits

As a test, six supercells were drawn from the harmonic phonons' own distribution of displacements, with zero-point motion. This is the rms force that the harmonic constants miss in them, as a share of the whole, at the first of 100, 300 and 600 K where it passes 40%. A large share need not shift an element's mean frequency much.

| T (K) | All atoms of S15 | K | Br | Np |
| --- | --- | --- | --- | --- |
| 100 | 26% | 46% | 30% | 20% |
| 300 | 49% | 72% | 53% | 36% |

The bars cover the sampling alone. Incoherent scattering, absorption, scattering by several phonons and the modes' widths are left out, as is which Q and E an instrument can reach. For these phonons DFT's structure of S15 was relaxed afresh in PET-OMat, which changed it by 32.8% in volume and up to 2.06 Å in an atom's place. The phonons are those of the result, which can differ from the search's structure too. In S15 49% of the rms force at 300 K isn't harmonic, so its values at that temperature and above are rough. For K in S15 46% of the rms force isn't harmonic at 100 K, so that element's motion is rough from there. No separate long-range electric term is added to the phonons, so the splitting of longitudinal from transverse optical modes is missing at Γ and rough near it. The potential has no spins, and magnetic scattering is left out.

## Powder patterns and thermal motion of polymorph S15

DFT here is VASP in r²SCAN+rVV10.

The potential here is PET-OMat (pet-omat-s v1.0.0), an open one that learned PBE and covers these elements. It has no spin–orbit coupling, and no bar covers that. Np is given a mass of 237.05, and the heat and damage of radioactive decay are left out.

A powder pattern is how a laboratory would recognise the phase. The lines' places follow from the cell by Bragg's law, λ = 2d sin θ, and their strengths from the structure factor F = Σ f·exp(−2π² g·U·g)·exp(2πi g·r), summed over the atoms. Here g is the reciprocal vector of length 1/d, r an atom's place, U its tensor of mean square displacements, and f its scattering strength. For X-rays f starts at the atomic number and falls with sin θ/λ, and for neutrons it's a fixed length, which doesn't grow with the atomic number. Both come from standard tables for neutral, natural atoms. The wavelength is set to λ = 1.5406 Å (copper Kα₁) throughout.

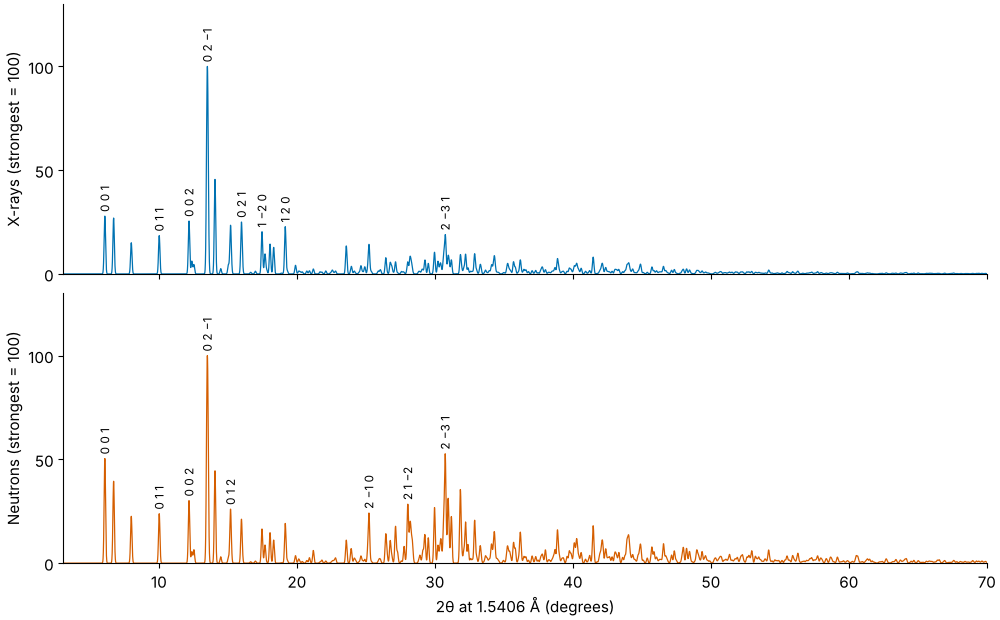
The calculated powder pattern of S15, for X-rays (top) and neutrons (bottom). Lines are given a full width of 0.12°, and some strong peaks are labelled, in the conventional cell of S15, by the reflection that adds the most at their top.

### Polymorph S15

DFT's static cell, in P1, has a = 7.172, b = 13.529 and c = 14.897 Å, with α = 102.7°, β = 91.6° and γ = 94.8°. No thermal expansion could be calculated for it, so that cell is used, and a warm sample's lines would shift.

#### Thermal motion

An atom of mass m has U = Σ E·e·e*/(m·ω²), averaged over the mesh's wave vectors and summed over the branches, where E is a mode's energy with its zero-point part and e the atom's part of its eigenvector. These come from PET-OMat's harmonic phonons, on a mesh of 12×6×6. A finite mesh misses a little of the longest waves' motion. At 300 K the distinct sites have the following, in Å², with B = 8π²U for the mean.

| Element and Wyckoff letter | x | y | z | Least U | Middle | Greatest | Mean U | B |
| --- | --- | --- | --- | --- | --- | --- | --- | --- |
| K a | 0.1721 | 0.1089 | 0.4671 | 0.0978 | 0.1222 | 0.1493 | 0.1231 | 9.72 |
| K a | 0.8478 | 0.7102 | 0.4334 | 0.1011 | 0.1497 | 0.1530 | 0.1346 | 10.63 |
| K a | 0.2378 | 0.1002 | 0.1414 | 0.0988 | 0.1295 | 0.1818 | 0.1367 | 10.79 |
| Br a | 0.3723 | 0.0085 | 0.9224 | 0.0892 | 0.1169 | 0.2359 | 0.1473 | 11.63 |
| Br a | 0.0526 | 0.2112 | 0.9692 | 0.0960 | 0.1152 | 0.1889 | 0.1334 | 10.53 |
| Br a | 0.8148 | 0.9875 | 0.0558 | 0.0741 | 0.1271 | 0.2641 | 0.1551 | 12.25 |
| Br a | 0.5891 | 0.2529 | 0.0909 | 0.0776 | 0.1623 | 0.2534 | 0.1644 | 12.98 |
| Br a | 0.5961 | 0.2333 | 0.8282 | 0.0806 | 0.0901 | 0.1840 | 0.1183 | 9.34 |
| Br a | 0.3009 | 0.8391 | 0.0809 | 0.0810 | 0.1617 | 0.2530 | 0.1652 | 13.04 |
| Br a | 0.4025 | 0.2784 | 0.3445 | 0.0619 | 0.1180 | 0.1291 | 0.1030 | 8.13 |
| Br a | 0.5174 | 0.7546 | 0.6691 | 0.1419 | 0.2375 | 0.4618 | 0.2804 | 22.14 |
| Br a | 0.5066 | 0.0097 | 0.3034 | 0.0783 | 0.1519 | 0.2322 | 0.1542 | 12.17 |
| Br a | 0.3947 | 0.5466 | 0.7897 | 0.1308 | 0.2533 | 0.5530 | 0.3124 | 24.67 |
| Br a | 0.9012 | 0.2003 | 0.2885 | 0.0742 | 0.0950 | 0.3156 | 0.1616 | 12.76 |
| Br a | 0.8338 | 0.9858 | 0.7916 | 0.0797 | 0.0942 | 0.1704 | 0.1148 | 9.06 |
| Br a | 0.8797 | 0.4734 | 0.7696 | 0.1812 | 0.3883 | 0.6418 | 0.4038 | 31.88 |
| Br a | 0.7823 | 0.4708 | 0.3308 | 0.0613 | 0.1189 | 0.2354 | 0.1385 | 10.94 |
| Br a | 0.2753 | 0.8346 | 0.4388 | 0.0815 | 0.1254 | 0.2045 | 0.1371 | 10.83 |
| Br a | 0.8198 | 0.9553 | 0.5243 | 0.0764 | 0.1446 | 0.2511 | 0.1574 | 12.42 |
| Br a | 0.6069 | 0.4930 | 0.5652 | 0.1199 | 0.2584 | 0.6476 | 0.3420 | 27.00 |
| Br a | 0.0592 | 0.3697 | 0.5192 | 0.0826 | 0.1382 | 0.2960 | 0.1723 | 13.60 |
| Br a | 0.5867 | 0.7239 | 0.2446 | 0.0646 | 0.2074 | 0.2704 | 0.1808 | 14.27 |
| Br a | 0.0443 | 0.2050 | 0.6877 | 0.0853 | 0.1227 | 0.1972 | 0.1350 | 10.66 |
| Br a | 0.1637 | 0.3933 | 0.1750 | 0.0943 | 0.1257 | 0.2457 | 0.1552 | 12.26 |
| Br a | 0.3607 | 0.0014 | 0.6565 | 0.0833 | 0.1114 | 0.1872 | 0.1273 | 10.05 |
| Br a | 0.9881 | 0.9374 | 0.2762 | 0.0626 | 0.1208 | 0.1462 | 0.1099 | 8.67 |
| Br a | 0.7928 | 0.7374 | 0.8821 | 0.1297 | 0.2927 | 0.5648 | 0.3291 | 25.98 |
| Br a | 0.0042 | 0.6869 | 0.6522 | 0.1250 | 0.1879 | 0.3334 | 0.2154 | 17.01 |
| Br a | 0.2896 | 0.5630 | 0.4076 | 0.0763 | 0.1126 | 0.2368 | 0.1419 | 11.21 |
| Br a | 0.0593 | 0.6638 | 0.2163 | 0.0803 | 0.1279 | 0.1592 | 0.1225 | 9.67 |
| Br a | 0.5882 | 0.2172 | 0.5562 | 0.0734 | 0.1112 | 0.2696 | 0.1514 | 11.95 |
| Np a | 0.7091 | 0.1143 | 0.9527 | 0.0605 | 0.0803 | 0.1396 | 0.0935 | 7.38 |
| Np a | 0.0992 | 0.3820 | 0.3453 | 0.0590 | 0.0743 | 0.0999 | 0.0777 | 6.14 |
| Np a | 0.7045 | 0.0990 | 0.6659 | 0.0604 | 0.0802 | 0.1201 | 0.0869 | 6.86 |
| Np a | 0.2905 | 0.8317 | 0.2573 | 0.0621 | 0.0835 | 0.0933 | 0.0796 | 6.29 |
| Np a | 0.6995 | 0.6158 | 0.7232 | 0.1192 | 0.1439 | 0.2088 | 0.1573 | 12.42 |

| T (K) | Mean U of K | Mean U of Br | Mean U of Np |
| --- | --- | --- | --- |
| 0 | 0.0081 | 0.0059 | 0.0024 |
| 100 | 0.0447 | 0.0603 | 0.0331 |
| 200 | 0.0879 | 0.1199 | 0.0660 |
| 300 | 0.1314 | 0.1796 | 0.0990 |
| 400 | 0.1751 | 0.2394 | 0.1320 |
| 600 | 0.2624 | 0.3590 | 0.1979 |
| 900 | 0.3934 | 0.5384 | 0.2968 |

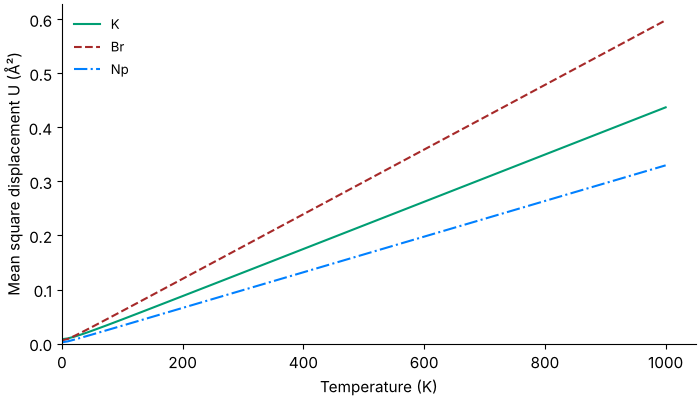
The harmonic mean square displacement along one direction in S15, averaged over directions and over each element's atoms. What remains at 0 K is zero-point motion.

#### The strongest X-ray line, worked through

For 0 2 −1, d = 6.5606 Å, so 2θ = 13.49° and sin θ/λ = 0.0762 per Å. Each element's sum is over its atoms in the calculated cell of 36, and holds their phases and thermal factors.

| Element | f (electrons) | Sum, real part | Imaginary part |
| --- | --- | --- | --- |
| K | 17.44 | 1.807 | −0.689 |
| Br | 33.44 | −2.996 | 1.363 |
| Np | 89.27 | −3.648 | 1.705 |

Adding f times each sum gives |F| = 435.9 electrons. The line's strength is |F|² times the number of equivalent reflections, 2, times the Lorentz and polarisation factor (1 + cos²2θ)/(sin²θ·cos θ) = 142.1. Neutrons have the same form without the factor 1 + cos²2θ.

#### Lines

From 2θ = 3.1° to 70°, 390 distinct reflections reach 1% of the strongest for X-rays or for neutrons. These are the 150 strongest. Reflections that overlap are listed apart.

| h k l | d (Å) | 2θ (°) | Equivalents | X-ray F (electrons) | X-ray strength (strongest = 100) | Neutron F (fm) | Neutron strength (strongest = 100) |
| --- | --- | --- | --- | --- | --- | --- | --- |
| 0 0 1 | 14.5177 | 6.08 | 2 | 131.2 | 45.1 | 23.5 | 80.7 |
| 0 1 0 | 13.1434 | 6.72 | 2 | 142.4 | 43.5 | 23.0 | 63.1 |
| 0 1 −1 | 11.0430 | 8.00 | 2 | 126.8 | 24.3 | 20.7 | 36.1 |
| 0 1 1 | 8.8159 | 10.03 | 2 | 176.4 | 29.8 | 26.6 | 38.1 |
| 0 0 2 | 7.2588 | 12.18 | 2 | 252.5 | 41.2 | 36.3 | 48.2 |
| 1 0 0 | 7.1398 | 12.39 | 2 | 126.1 | 9.9 | 15.7 | 8.7 |
| 0 1 −2 | 7.0533 | 12.54 | 2 | 109.1 | 7.3 | 17.2 | 10.3 |
| 0 2 0 | 6.5717 | 13.46 | 2 | 99.8 | 5.3 | 13.5 | 5.4 |
| 0 2 −1 | 6.5606 | 13.49 | 2 | 435.9 | 100.0 | 57.8 | 100.0 |
| 1 −1 0 | 6.5292 | 13.55 | 2 | 222.6 | 25.8 | 27.3 | 22.1 |
| 1 0 −1 | 6.5292 | 13.55 | 2 | 362.8 | 68.6 | 48.6 | 70.2 |
| 1 0 1 | 6.2912 | 14.07 | 2 | 390.4 | 73.6 | 50.8 | 71.2 |
| 1 −1 1 | 6.1115 | 14.48 | 2 | 95.4 | 4.1 | 13.7 | 4.9 |
| 1 1 −1 | 5.8863 | 15.04 | 2 | 128.3 | 6.9 | 13.0 | 4.1 |
| 0 1 2 | 5.8288 | 15.19 | 2 | 284.5 | 33.4 | 40.0 | 37.9 |
| −1 1 1 | 5.8094 | 15.24 | 2 | 129.4 | 6.9 | 15.8 | 5.8 |
| 0 2 1 | 5.5414 | 15.98 | 2 | 314.7 | 36.9 | 38.6 | 32.0 |
| 0 2 −2 | 5.5215 | 16.04 | 2 | 132.1 | 6.4 | 12.9 | 3.5 |
| 1 −2 0 | 5.0719 | 17.47 | 2 | 325.8 | 32.9 | 38.3 | 26.3 |
| 1 1 −2 | 5.0089 | 17.69 | 2 | 214.2 | 13.9 | 26.4 | 12.2 |
| 0 1 −3 | 4.9093 | 18.05 | 2 | 283.2 | 23.3 | 37.3 | 23.5 |
| 0 0 3 | 4.8392 | 18.32 | 2 | 271.1 | 20.7 | 32.9 | 17.8 |
| 1 2 0 | 4.6290 | 19.16 | 2 | 378.6 | 36.8 | 45.1 | 30.6 |
| 1 −2 2 | 4.4575 | 19.90 | 2 | 168.5 | 6.7 | 20.3 | 5.8 |
| 0 1 3 | 4.2451 | 20.91 | 2 | 107.4 | 2.5 | 18.2 | 4.2 |
| 1 2 1 | 4.1891 | 21.19 | 2 | 132.4 | 3.7 | 27.6 | 9.4 |
| 1 −2 3 | 3.7718 | 23.57 | 2 | 259.0 | 11.2 | 30.1 | 9.1 |
| −1 1 3 | 3.7677 | 23.59 | 2 | 261.0 | 11.3 | 30.3 | 9.2 |
| 0 1 −4 | 3.7172 | 23.92 | 2 | 130.9 | 2.8 | 28.7 | 8.0 |
| 2 0 0 | 3.5699 | 24.92 | 2 | 193.7 | 5.6 | 18.1 | 2.9 |
| 0 2 3 | 3.5387 | 25.15 | 2 | 157.3 | 3.6 | 24.6 | 5.3 |
| 2 −1 0 | 3.5276 | 25.23 | 2 | 244.3 | 8.6 | 48.1 | 20.4 |
| 0 2 −4 | 3.5266 | 25.23 | 2 | 298.9 | 12.9 | 42.2 | 15.7 |
| 2 1 0 | 3.3681 | 26.44 | 2 | 299.8 | 11.8 | 48.2 | 18.7 |
| 2 1 −1 | 3.3566 | 26.53 | 2 | 87.0 | 1.0 | 28.1 | 6.3 |
| 1 −3 3 | 3.3280 | 26.77 | 2 | 228.4 | 6.7 | 44.0 | 15.2 |
| 0 1 4 | 3.3143 | 26.88 | 2 | 210.0 | 5.6 | 26.4 | 5.4 |
| −1 2 3 | 3.2816 | 27.15 | 2 | 270.1 | 9.0 | 53.3 | 21.8 |
| 2 −2 0 | 3.2646 | 27.30 | 2 | 52.8 | 0.3 | 29.9 | 6.8 |
| −1 3 2 | 3.2102 | 27.77 | 2 | 48.4 | 0.3 | 35.0 | 9.0 |
| 2 1 1 | 3.2101 | 27.77 | 2 | 69.7 | 0.6 | 22.9 | 3.9 |
| 2 1 −2 | 3.1807 | 28.03 | 2 | 274.8 | 8.7 | 69.8 | 35.1 |
| 1 0 4 | 3.1758 | 28.07 | 2 | 71.6 | 0.6 | 41.4 | 12.3 |
| 1 −2 4 | 3.1664 | 28.16 | 2 | 147.8 | 2.5 | 27.9 | 5.6 |
| 0 3 −4 | 3.1620 | 28.20 | 2 | 271.7 | 8.4 | 45.7 | 14.9 |
| 1 2 −4 | 3.1575 | 28.24 | 2 | 126.8 | 1.8 | 44.4 | 14.0 |
| 1 −4 1 | 3.1504 | 28.31 | 2 | 220.4 | 5.5 | 28.3 | 5.7 |
| 2 0 2 | 3.1456 | 28.35 | 2 | 118.7 | 1.6 | 39.3 | 10.9 |
| −2 2 1 | 3.1399 | 28.40 | 2 | 79.8 | 0.7 | 27.9 | 5.5 |
| −1 1 4 | 3.0848 | 28.92 | 2 | 113.0 | 1.4 | 29.2 | 5.8 |
| 1 −4 2 | 3.0633 | 29.13 | 2 | 129.0 | 1.8 | 32.8 | 7.2 |
| 0 4 −3 | 3.0525 | 29.23 | 2 | 37.3 | 0.1 | 25.0 | 4.2 |
| 2 2 −1 | 3.0473 | 29.28 | 2 | 318.4 | 10.7 | 53.4 | 18.9 |
| 2 2 0 | 3.0231 | 29.52 | 2 | 281.9 | 8.2 | 54.7 | 19.6 |
| 0 1 −5 | 2.9783 | 29.98 | 2 | 391.4 | 15.4 | 80.3 | 41.0 |
| 1 4 −1 | 2.9548 | 30.22 | 2 | 314.9 | 9.8 | 46.5 | 13.5 |
| 1 1 4 | 2.9333 | 30.45 | 2 | 212.7 | 4.4 | 49.4 | 15.1 |
| 1 −3 4 | 2.9185 | 30.61 | 2 | 227.8 | 5.0 | 43.8 | 11.7 |
| 0 2 4 | 2.9144 | 30.65 | 2 | 285.4 | 7.8 | 50.4 | 15.5 |
| 2 −3 1 | 2.9058 | 30.74 | 2 | 429.8 | 17.6 | 91.2 | 50.3 |
| 2 1 −3 | 2.9058 | 30.74 | 2 | 130.6 | 1.6 | 42.6 | 11.0 |
| 0 2 −5 | 2.9057 | 30.75 | 2 | 101.2 | 1.0 | 25.3 | 3.9 |
| 0 0 5 | 2.9035 | 30.77 | 2 | 154.3 | 2.3 | 26.6 | 4.3 |
| 2 −3 0 | 2.9004 | 30.80 | 2 | 311.0 | 9.2 | 51.7 | 16.1 |
| 1 4 0 | 2.8864 | 30.96 | 2 | 356.7 | 11.9 | 88.3 | 46.7 |
| 2 2 1 | 2.8791 | 31.04 | 2 | 276.7 | 7.1 | 41.6 | 10.3 |
| 1 −4 3 | 2.8646 | 31.20 | 2 | 310.3 | 8.9 | 71.9 | 30.5 |
| 1 3 −4 | 2.8646 | 31.20 | 2 | 132.9 | 1.6 | 27.9 | 4.6 |
| 2 0 3 | 2.8105 | 31.81 | 2 | 18.7 | 0.0 | 30.3 | 5.2 |
| −1 3 3 | 2.8077 | 31.85 | 2 | 395.2 | 13.8 | 93.7 | 49.8 |
| 2 −3 2 | 2.8009 | 31.93 | 2 | 212.2 | 3.9 | 40.6 | 9.3 |
| −2 3 1 | 2.7863 | 32.10 | 2 | 219.9 | 4.2 | 40.3 | 9.1 |
| 1 1 −5 | 2.7758 | 32.22 | 2 | 280.6 | 6.8 | 52.5 | 15.3 |
| −1 2 4 | 2.7752 | 32.23 | 2 | 313.4 | 8.4 | 53.8 | 16.1 |
| 0 4 −4 | 2.7607 | 32.40 | 2 | 235.3 | 4.7 | 51.1 | 14.3 |
| 1 4 1 | 2.7215 | 32.88 | 2 | 415.5 | 14.2 | 75.2 | 30.2 |
| 0 1 5 | 2.7109 | 33.02 | 2 | 196.5 | 3.1 | 30.9 | 5.1 |
| 2 3 −1 | 2.6900 | 33.28 | 2 | 259.2 | 5.4 | 44.7 | 10.4 |
| 1 −2 5 | 2.6853 | 33.34 | 2 | 207.4 | 3.4 | 29.7 | 4.6 |
| 2 2 2 | 2.6599 | 33.67 | 2 | 193.0 | 2.9 | 32.4 | 5.4 |
| 0 5 0 | 2.6287 | 34.08 | 2 | 131.8 | 1.3 | 27.4 | 3.8 |
| 1 2 4 | 2.6273 | 34.10 | 2 | 162.3 | 2.0 | 34.1 | 5.8 |
| −2 2 3 | 2.6252 | 34.13 | 2 | 233.0 | 4.1 | 34.5 | 5.9 |
| 2 −3 3 | 2.6171 | 34.24 | 2 | 250.7 | 4.7 | 39.8 | 7.8 |
| 1 −4 4 | 2.6114 | 34.31 | 2 | 385.8 | 11.2 | 63.9 | 20.2 |
| 1 −5 0 | 2.5434 | 35.26 | 2 | 258.2 | 4.7 | 42.3 | 8.4 |
| 1 4 −4 | 2.5400 | 35.31 | 2 | 220.1 | 3.4 | 30.7 | 4.4 |
| 0 3 4 | 2.5318 | 35.43 | 2 | 119.5 | 1.0 | 29.2 | 4.0 |
| 2 −2 4 | 2.5133 | 35.70 | 2 | 270.7 | 5.0 | 39.6 | 7.2 |
| −2 1 4 | 2.5128 | 35.70 | 2 | 236.7 | 3.8 | 39.4 | 7.1 |
| 1 4 2 | 2.5040 | 35.83 | 2 | 202.5 | 2.8 | 36.5 | 6.1 |
| 0 1 −6 | 2.4799 | 36.19 | 2 | 394.2 | 10.4 | 71.1 | 22.6 |
| −1 5 1 | 2.4247 | 37.05 | 2 | 198.6 | 2.5 | 35.4 | 5.4 |
| −1 4 3 | 2.4082 | 37.31 | 2 | 207.5 | 2.7 | 34.3 | 5.0 |
| 2 −4 3 | 2.3862 | 37.67 | 2 | 200.1 | 2.4 | 31.4 | 4.1 |
| 1 1 −6 | 2.3653 | 38.01 | 2 | 120.7 | 0.9 | 33.1 | 4.5 |
| 1 3 4 | 2.3244 | 38.71 | 2 | 268.4 | 4.1 | 48.0 | 9.1 |
| 2 4 0 | 2.3145 | 38.88 | 2 | 406.9 | 9.4 | 75.0 | 22.1 |
| 1 2 5 | 2.2754 | 39.57 | 2 | 170.4 | 1.6 | 31.9 | 3.9 |
| −3 2 1 | 2.2662 | 39.74 | 2 | 264.7 | 3.8 | 45.2 | 7.7 |
| 3 1 1 | 2.2475 | 40.09 | 2 | 276.8 | 4.1 | 55.6 | 11.5 |
| 2 −5 1 | 2.2440 | 40.15 | 2 | 235.2 | 2.9 | 40.1 | 6.0 |
| 1 5 −4 | 2.2377 | 40.27 | 2 | 308.4 | 5.0 | 59.3 | 13.0 |
| 1 −3 6 | 2.2355 | 40.31 | 2 | 227.2 | 2.7 | 39.7 | 5.8 |
| 1 3 −6 | 2.2308 | 40.40 | 2 | 219.4 | 2.5 | 32.2 | 3.8 |
| −1 1 6 | 2.2204 | 40.60 | 2 | 230.2 | 2.7 | 36.1 | 4.7 |
| 3 2 −1 | 2.1886 | 41.21 | 2 | 201.4 | 2.0 | 36.2 | 4.6 |
| 3 −3 0 | 2.1764 | 41.46 | 2 | 168.9 | 1.4 | 40.4 | 5.7 |
| 3 0 −3 | 2.1764 | 41.46 | 2 | 264.1 | 3.4 | 45.6 | 7.3 |
| 3 2 0 | 2.1749 | 41.49 | 2 | 224.3 | 2.5 | 39.0 | 5.3 |
| 3 −3 1 | 2.1741 | 41.50 | 2 | 231.2 | 2.6 | 42.6 | 6.4 |
| 1 −6 0 | 2.1501 | 41.99 | 2 | 187.7 | 1.7 | 33.8 | 3.9 |
| 3 1 2 | 2.1454 | 42.08 | 2 | 251.5 | 3.0 | 47.1 | 7.6 |
| −3 1 3 | 2.1415 | 42.16 | 2 | 235.4 | 2.6 | 44.3 | 6.7 |
| 3 −1 3 | 2.1304 | 42.39 | 2 | 273.5 | 3.5 | 49.6 | 8.3 |
| 0 2 −7 | 2.1177 | 42.66 | 2 | 174.5 | 1.4 | 35.6 | 4.2 |
| −2 2 5 | 2.1001 | 43.04 | 2 | 231.0 | 2.4 | 42.3 | 5.9 |
| 1 5 −5 | 2.0859 | 43.34 | 2 | 188.2 | 1.6 | 39.6 | 5.1 |
| 0 0 7 | 2.0740 | 43.61 | 2 | 191.0 | 1.6 | 36.1 | 4.2 |
| 0 3 −7 | 2.0603 | 43.91 | 2 | 262.2 | 3.0 | 40.8 | 5.3 |
| 1 3 5 | 2.0598 | 43.92 | 2 | 263.9 | 3.0 | 55.2 | 9.6 |
| 2 −4 5 | 2.0563 | 44.00 | 2 | 267.5 | 3.1 | 51.5 | 8.4 |
| 1 4 4 | 2.0546 | 44.04 | 2 | 227.8 | 2.2 | 43.5 | 5.9 |
| 1 1 −7 | 2.0533 | 44.07 | 2 | 291.0 | 3.6 | 51.2 | 8.2 |
| 1 6 −3 | 2.0511 | 44.12 | 2 | 222.3 | 2.1 | 38.0 | 4.5 |
| 3 1 −4 | 2.0248 | 44.72 | 2 | 214.4 | 1.9 | 42.1 | 5.4 |
| 2 5 −3 | 2.0205 | 44.82 | 2 | 208.7 | 1.8 | 35.5 | 3.9 |
| 3 −4 0 | 2.0171 | 44.90 | 2 | 241.2 | 2.4 | 39.2 | 4.7 |
| 1 5 3 | 1.9823 | 45.73 | 2 | 246.0 | 2.4 | 43.5 | 5.6 |
| 3 −2 4 | 1.9760 | 45.89 | 2 | 177.6 | 1.2 | 38.6 | 4.4 |
| 3 0 4 | 1.9488 | 46.57 | 2 | 240.1 | 2.2 | 42.3 | 5.1 |
| 2 −6 0 | 1.9482 | 46.58 | 2 | 273.9 | 2.8 | 53.8 | 8.3 |
| 0 3 6 | 1.9429 | 46.71 | 2 | 221.6 | 1.9 | 36.9 | 3.9 |
| −3 2 4 | 1.9183 | 47.35 | 2 | 301.4 | 3.3 | 57.0 | 9.0 |
| 1 −7 1 | 1.8934 | 48.01 | 2 | 306.6 | 3.3 | 64.9 | 11.4 |
| 2 −4 6 | 1.8859 | 48.22 | 2 | 219.8 | 1.7 | 46.1 | 5.7 |
| 3 0 −5 | 1.8844 | 48.26 | 2 | 220.6 | 1.7 | 41.2 | 4.6 |
| 1 6 −5 | 1.8771 | 48.46 | 2 | 195.4 | 1.3 | 38.9 | 4.1 |
| 0 2 −8 | 1.8586 | 48.97 | 2 | 180.3 | 1.1 | 37.9 | 3.8 |
| 1 −7 0 | 1.8582 | 48.98 | 2 | 195.1 | 1.3 | 45.6 | 5.5 |
| 0 1 −8 | 1.8545 | 49.09 | 2 | 238.6 | 1.9 | 45.7 | 5.5 |
| 2 5 −5 | 1.8445 | 49.37 | 2 | 254.4 | 2.2 | 57.0 | 8.4 |
| −3 2 5 | 1.7778 | 51.35 | 2 | 168.9 | 0.9 | 41.4 | 4.1 |
| 2 6 −4 | 1.7597 | 51.92 | 2 | 195.9 | 1.1 | 40.4 | 3.9 |
| 2 5 −6 | 1.7339 | 52.75 | 2 | 217.1 | 1.3 | 44.3 | 4.5 |
| 2 −7 0 | 1.7282 | 52.94 | 2 | 200.9 | 1.1 | 42.9 | 4.2 |
| 2 −4 7 | 1.7269 | 52.98 | 2 | 177.6 | 0.9 | 46.8 | 5.0 |
| 4 1 1 | 1.7197 | 53.22 | 2 | 185.4 | 1.0 | 44.6 | 4.6 |
| 2 1 7 | 1.6912 | 54.19 | 2 | 248.6 | 1.7 | 49.1 | 5.4 |
| 3 0 7 | 1.5285 | 60.53 | 2 | 218.9 | 1.0 | 49.6 | 4.6 |

### Limits

As a test, six supercells were drawn from the harmonic phonons' own distribution of displacements, with zero-point motion. This is the rms force that the harmonic constants miss in them, as a share of the whole, at the first of 100, 300 and 600 K where it passes 40%. A large share need not shift an element's mean frequency much.

| T (K) | All atoms of S15 | K | Br | Np |
| --- | --- | --- | --- | --- |
| 100 | 26% | 46% | 30% | 20% |
| 300 | 49% | 72% | 53% | 36% |

Texture, absorption, anomalous scattering and diffuse scattering are left out. The peaks' angles have no error bar, since PET-OMat's relaxed structure is too far from DFT's for their lines to be compared. No thermal expansion could be calculated for S15, so its cell is the static one, and a warm sample's lines would shift. The neutron pattern is the nuclei's alone, with no magnetic lines. For these phonons DFT's structure of S15 was relaxed afresh in PET-OMat, which changed it by 32.8% in volume and up to 2.06 Å in an atom's place. Only the thermal motion and expansion come from the result, which can differ from the search's structure too. In S15 49% of the rms force at 300 K isn't harmonic, so its values at that temperature and above are rough. For K in S15 46% of the rms force isn't harmonic at 100 K, so that element's motion is rough from there. No separate long-range electric term is added to the phonons, so the splitting of longitudinal from transverse optical modes is missing at Γ and rough near it.

## Local structure and the atoms' vibrations of polymorph S15

The potential here is PET-OMat (pet-omat-s v1.0.0), an open one that learned PBE and covers these elements. It has no spin–orbit coupling, and no bar covers that. Np is given a mass of 237.05, and the heat and damage of radioactive decay are left out.

Total scattering and X-ray absorption fine structure see distances between atoms, blurred by vibration. Neighbours tend to move together, so the blur is less than their separate motions would give. For two atoms joined by the unit vector d, the mean square relative displacement is σ² = d·U₁·d + d·U₂·d − 2⟨(d·u₁)(d·u₂)⟩, where U is an atom's own mean square displacement and the last term is summed over all the phonons with their phases.

### Polymorph S15

The phonons are PET-OMat's, from a supercell of 144 atoms and a mesh of 12×6×6 wave vectors. Distances are those of its static structure, with no thermal expansion.

#### Near contacts

Each row is a set of contacts that symmetry makes equal, in the first shell of its two elements. Two elements are listed if their shortest distance is within 1.25 times the larger of their nearest-neighbour distances. A shell ends at the widest gap in their distances that begins within 1.35 times the shortest. σ² is in Å². The last column is the share of the two atoms' separate motion at 300 K that their moving together removes.

| Pair | Length (Å) | In the primitive cell | σ² at 20 K | σ² at 100 K | σ² at 200 K | σ² at 300 K | σ² at 450 K | σ² at 600 K | Correlation |
| --- | --- | --- | --- | --- | --- | --- | --- | --- | --- |
| K–Br | 3.417 | 1 | 0.0090 | 0.0201 | 0.0379 | 0.0563 | 0.0840 | 0.1118 | 74% |
| K–Br | 3.423 | 1 | 0.0091 | 0.0207 | 0.0391 | 0.0580 | 0.0865 | 0.1152 | 77% |
| K–Br | 3.431 | 1 | 0.0092 | 0.0215 | 0.0408 | 0.0605 | 0.0904 | 0.1203 | 73% |
| K–Br | 3.431 | 1 | 0.0092 | 0.0209 | 0.0397 | 0.0588 | 0.0878 | 0.1169 | 76% |
| K–Br | 3.434 | 1 | 0.0094 | 0.0218 | 0.0413 | 0.0613 | 0.0915 | 0.1218 | 80% |
| K–Br | 3.445 | 1 | 0.0099 | 0.0237 | 0.0451 | 0.0670 | 0.1001 | 0.1332 | 79% |
| K–Br | 3.460 | 1 | 0.0105 | 0.0267 | 0.0512 | 0.0762 | 0.1138 | 0.1516 | 73% |
| K–Br | 3.465 | 1 | 0.0097 | 0.0240 | 0.0457 | 0.0679 | 0.1014 | 0.1350 | 80% |
| K–Br | 3.469 | 1 | 0.0104 | 0.0264 | 0.0505 | 0.0751 | 0.1123 | 0.1495 | 69% |
| K–Br | 3.479 | 1 | 0.0105 | 0.0259 | 0.0496 | 0.0737 | 0.1102 | 0.1467 | 72% |
| K–Br | 3.495 | 1 | 0.0111 | 0.0301 | 0.0581 | 0.0865 | 0.1293 | 0.1721 | 67% |
| K–Br | 3.501 | 1 | 0.0108 | 0.0275 | 0.0527 | 0.0784 | 0.1172 | 0.1560 | 68% |
| K–Br | 3.515 | 1 | 0.0120 | 0.0344 | 0.0665 | 0.0991 | 0.1482 | 0.1974 | 72% |
| K–Br | 3.517 | 1 | 0.0114 | 0.0301 | 0.0579 | 0.0862 | 0.1289 | 0.1717 | 61% |
| K–Br | 3.518 | 1 | 0.0118 | 0.0321 | 0.0618 | 0.0921 | 0.1378 | 0.1835 | 62% |
| K–Br | 3.520 | 1 | 0.0111 | 0.0290 | 0.0558 | 0.0830 | 0.1241 | 0.1652 | 70% |
| K–Br | 3.563 | 1 | 0.0133 | 0.0387 | 0.0751 | 0.1121 | 0.1677 | 0.2234 | 63% |
| K–Br | 3.563 | 1 | 0.0116 | 0.0313 | 0.0603 | 0.0899 | 0.1344 | 0.1790 | 62% |
| K–Br | 3.566 | 1 | 0.0126 | 0.0360 | 0.0697 | 0.1039 | 0.1554 | 0.2070 | 56% |
| K–Br | 3.608 | 1 | 0.0142 | 0.0432 | 0.0842 | 0.1257 | 0.1881 | 0.2505 | 50% |
| K–Br | 3.740 | 1 | 0.0232 | 0.0875 | 0.1727 | 0.2584 | 0.3872 | 0.5161 | 13% |
| K–Br | 3.795 | 1 | 0.0238 | 0.0899 | 0.1775 | 0.2656 | 0.3980 | 0.5305 | 7% |
| K–Br | 3.815 | 1 | 0.0261 | 0.1006 | 0.1990 | 0.2978 | 0.4463 | 0.5949 | −1% |
| K–Br | 3.863 | 1 | 0.0460 | 0.2019 | 0.4015 | 0.6017 | 0.9021 | 1.2026 | 8% |
| K–Br | 4.178 | 1 | 0.0276 | 0.1100 | 0.2178 | 0.3260 | 0.4886 | 0.6512 | −5% |
| Np–Br | 2.626 | 1 | 0.0014 | 0.0015 | 0.0022 | 0.0031 | 0.0044 | 0.0058 | 99% |
| Np–Br | 2.627 | 1 | 0.0014 | 0.0015 | 0.0022 | 0.0030 | 0.0044 | 0.0058 | 99% |
| Np–Br | 2.630 | 1 | 0.0014 | 0.0015 | 0.0022 | 0.0031 | 0.0044 | 0.0058 | 99% |
| Np–Br | 2.645 | 1 | 0.0014 | 0.0016 | 0.0024 | 0.0034 | 0.0049 | 0.0064 | 98% |
| Np–Br | 2.653 | 1 | 0.0015 | 0.0019 | 0.0029 | 0.0041 | 0.0059 | 0.0078 | 98% |
| Np–Br | 2.667 | 1 | 0.0015 | 0.0018 | 0.0027 | 0.0038 | 0.0055 | 0.0073 | 99% |
| Np–Br | 2.670 | 1 | 0.0015 | 0.0019 | 0.0029 | 0.0041 | 0.0060 | 0.0079 | 98% |
| Np–Br | 2.671 | 1 | 0.0015 | 0.0019 | 0.0029 | 0.0040 | 0.0058 | 0.0077 | 98% |
| Np–Br | 2.671 | 1 | 0.0015 | 0.0018 | 0.0027 | 0.0037 | 0.0054 | 0.0071 | 99% |
| Np–Br | 2.673 | 1 | 0.0015 | 0.0018 | 0.0027 | 0.0038 | 0.0055 | 0.0072 | 98% |
| Np–Br | 2.674 | 1 | 0.0015 | 0.0018 | 0.0027 | 0.0038 | 0.0056 | 0.0073 | 97% |
| Np–Br | 2.677 | 1 | 0.0015 | 0.0018 | 0.0028 | 0.0039 | 0.0056 | 0.0074 | 98% |
| Np–Br | 2.678 | 1 | 0.0015 | 0.0018 | 0.0027 | 0.0038 | 0.0055 | 0.0073 | 98% |
| Np–Br | 2.679 | 1 | 0.0015 | 0.0018 | 0.0028 | 0.0039 | 0.0057 | 0.0075 | 97% |
| Np–Br | 2.679 | 1 | 0.0015 | 0.0018 | 0.0027 | 0.0038 | 0.0055 | 0.0073 | 98% |
| Np–Br | 2.680 | 1 | 0.0015 | 0.0018 | 0.0027 | 0.0038 | 0.0056 | 0.0073 | 97% |
| Np–Br | 2.680 | 1 | 0.0015 | 0.0018 | 0.0028 | 0.0039 | 0.0056 | 0.0074 | 97% |
| Np–Br | 2.682 | 1 | 0.0015 | 0.0018 | 0.0028 | 0.0039 | 0.0057 | 0.0075 | 98% |
| Np–Br | 2.682 | 1 | 0.0015 | 0.0018 | 0.0028 | 0.0039 | 0.0056 | 0.0074 | 98% |
| Np–Br | 2.684 | 1 | 0.0015 | 0.0018 | 0.0028 | 0.0039 | 0.0056 | 0.0074 | 98% |
| Np–Br | 2.687 | 1 | 0.0015 | 0.0018 | 0.0027 | 0.0038 | 0.0055 | 0.0073 | 98% |
| Np–Br | 2.691 | 1 | 0.0015 | 0.0018 | 0.0027 | 0.0038 | 0.0055 | 0.0073 | 98% |
| Np–Br | 2.691 | 1 | 0.0015 | 0.0018 | 0.0028 | 0.0039 | 0.0056 | 0.0074 | 98% |
| Np–Br | 2.692 | 1 | 0.0015 | 0.0018 | 0.0027 | 0.0038 | 0.0056 | 0.0073 | 98% |
| Np–Br | 2.706 | 1 | 0.0016 | 0.0021 | 0.0033 | 0.0047 | 0.0068 | 0.0090 | 96% |
| Np–Br | 2.714 | 1 | 0.0017 | 0.0021 | 0.0033 | 0.0046 | 0.0068 | 0.0090 | 96% |
| Np–Br | 2.862 | 1 | 0.0022 | 0.0032 | 0.0055 | 0.0080 | 0.0118 | 0.0156 | 95% |
| Np–Br | 2.863 | 1 | 0.0022 | 0.0032 | 0.0055 | 0.0080 | 0.0119 | 0.0157 | 95% |
| Np–Br | 2.863 | 1 | 0.0022 | 0.0032 | 0.0055 | 0.0080 | 0.0118 | 0.0156 | 96% |
| Np–Br | 2.864 | 1 | 0.0022 | 0.0032 | 0.0055 | 0.0080 | 0.0118 | 0.0157 | 95% |

Where a shell is narrow, a measurement sees its thermal σ² and the static variance of its lengths added together. By kind, and split at any gap of over 0.2 Å, these are:

| Pair | Contacts in the primitive cell | Mean length (Å) | Static variance (Å²) | Thermal σ² at 20 K (Å²) | At 300 K | Range of lengths (Å) | Range of σ² at 300 K |
| --- | --- | --- | --- | --- | --- | --- | --- |
| K–Br from 3.42 Å | 24 | 3.543 | 0.0163 | 0.0140 | 0.1265 | 3.417 to 3.863 | 0.0563 to 0.6017 |
| K–Br from 4.18 Å | 1 | 4.178 | 0.0000 | 0.0276 | 0.3260 | 4.178 to 4.178 | 0.3260 to 0.3260 |
| Np–Br | 30 | 2.699 | 0.0045 | 0.0016 | 0.0044 | 2.626 to 2.864 | 0.0030 to 0.0080 |

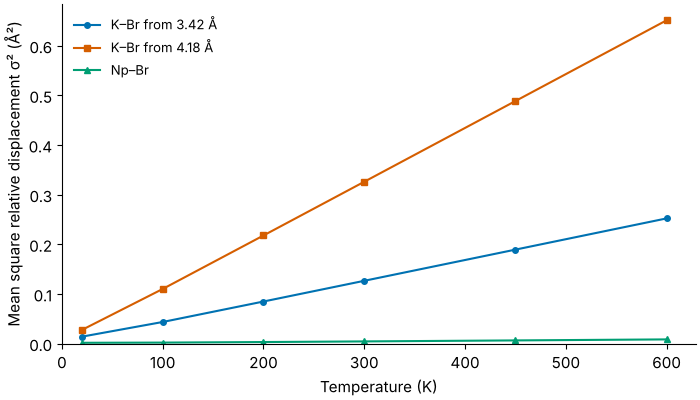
The mean σ² of each kind of near contact in S15. A stiff bond has a small value that rises slowly.

#### Pair distribution

Every pair within 13.5 Å adds a Gaussian of variance σ² at its distance. With ρᵢⱼ(r) the pairs of two elements per Å and per atom, each counted from both of its atoms, ρ the atoms per Å³ and w an element's weight, G(r) = Σ wᵢ·wⱼ·ρᵢⱼ(r)/(⟨w⟩²·r) − 4πr·ρ. Here ρ = 1/51.796. For X-rays w is taken as the atomic number, and for neutrons it is the natural element's scattering length in pymatgen's table. At 300 K, in 1/Å²:

| r (Å) | X-rays | neutrons |
| --- | --- | --- |
| 1.20 | −0.29 | −0.29 |
| 1.30 | −0.32 | −0.32 |
| 1.40 | −0.34 | −0.34 |
| 1.50 | −0.36 | −0.36 |
| 1.60 | −0.39 | −0.39 |
| 1.70 | −0.41 | −0.41 |
| 1.80 | −0.44 | −0.44 |
| 1.90 | −0.46 | −0.46 |
| 2.00 | −0.48 | −0.48 |
| 2.10 | −0.51 | −0.51 |
| 2.20 | −0.53 | −0.53 |
| 2.30 | −0.56 | −0.56 |
| 2.40 | −0.58 | −0.58 |
| 2.50 | −0.42 | −0.46 |
| 2.60 | 2.82 | 2.03 |
| 2.70 | 5.06 | 3.75 |
| 2.80 | 0.77 | 0.45 |
| 2.90 | −0.06 | −0.18 |
| 3.00 | −0.47 | −0.49 |
| 3.10 | −0.62 | −0.59 |
| 3.20 | −0.60 | −0.55 |
| 3.30 | −0.56 | −0.48 |
| 3.40 | −0.46 | −0.34 |
| 3.50 | −0.22 | −0.02 |
| 3.60 | 0.21 | 0.55 |
| 3.70 | 0.67 | 1.17 |
| 3.80 | 0.82 | 1.37 |
| 3.90 | 0.55 | 1.02 |
| 4.00 | 0.12 | 0.46 |
| 4.10 | −0.19 | 0.04 |
| 4.20 | −0.29 | −0.16 |
| 4.30 | −0.26 | −0.23 |
| 4.40 | −0.31 | −0.29 |
| 4.50 | −0.43 | −0.37 |
| 4.60 | −0.48 | −0.40 |
| 4.70 | −0.47 | −0.41 |
| 4.80 | −0.44 | −0.40 |
| 4.90 | −0.42 | −0.39 |
| 5.00 | −0.41 | −0.39 |
| 5.10 | −0.39 | −0.38 |
| 5.20 | −0.29 | −0.25 |
| 5.30 | −0.08 | 0.02 |
| 5.40 | −0.08 | 0.01 |
| 5.50 | −0.21 | −0.16 |
| 5.60 | −0.27 | −0.25 |
| 5.70 | −0.30 | −0.30 |
| 5.80 | −0.30 | −0.31 |
| 5.90 | −0.28 | −0.29 |
| 6.00 | −0.24 | −0.24 |
| 6.10 | −0.18 | −0.19 |
| 6.20 | −0.11 | −0.12 |
| 6.30 | −0.02 | −0.04 |
| 6.40 | 0.06 | 0.04 |
| 6.50 | 0.09 | 0.09 |
| 6.60 | 0.09 | 0.11 |
| 6.70 | 0.08 | 0.12 |
| 6.80 | 0.08 | 0.14 |
| 6.90 | 0.09 | 0.16 |
| 7.00 | 0.11 | 0.17 |
| 7.10 | 0.15 | 0.19 |
| 7.20 | 0.20 | 0.22 |
| 7.30 | 0.28 | 0.26 |
| 7.40 | 0.37 | 0.30 |
| 7.50 | 0.45 | 0.34 |
| 7.60 | 0.51 | 0.36 |
| 7.70 | 0.53 | 0.36 |
| 7.80 | 0.50 | 0.32 |
| 7.90 | 0.43 | 0.26 |
| 8.00 | 0.32 | 0.17 |

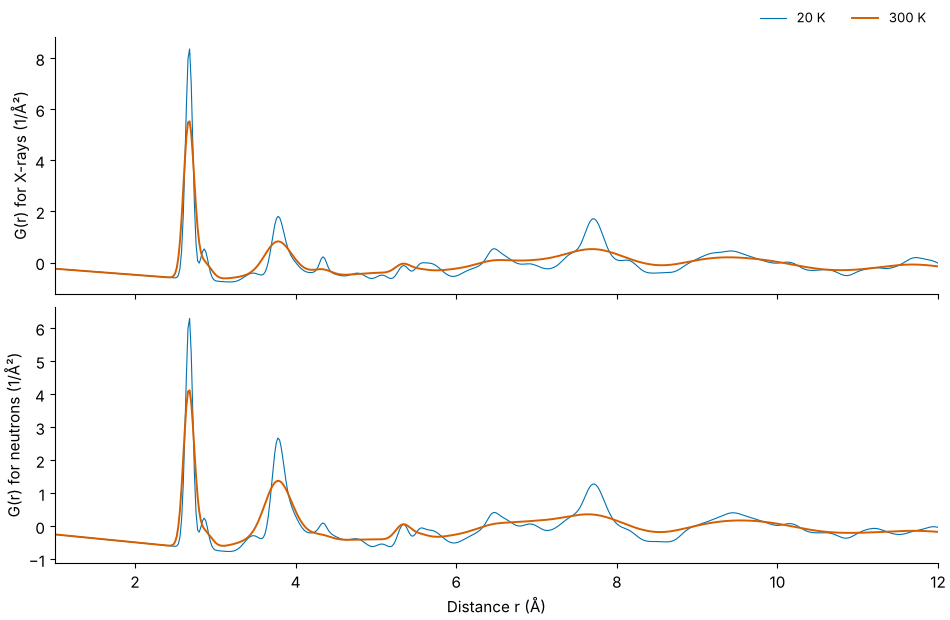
The reduced pair distribution function of S15 at 20 and 300 K, weighted for X-rays and for neutrons. The peaks' widths come from harmonic vibration alone, with no instrument's blur.

#### Kinetic energies and isotopes

An atom's kinetic energy K is half of its share of every mode's energy, and its mean force constant is its mass times its mean square angular frequency. K exceeds the classical 3kT/2 by an amount that, when hot, goes as the force constant over the mass, so among one element's sites the stiffest draws the heavy isotopes most. Modes too soft to count elsewhere are given their classical energy here. For a nominal isotope one unit heavier than the element's mean mass m, whether or not it has one, ln β = (K/kT − 3/2)/(m + 1), to first order in the mass. For the first site below at 300 K that is (39.141/25.852 − 1.5)/(39.10 + 1) = 0.35×10⁻³. Between two phases at equilibrium the difference of their 1000 ln β is the vibrational part of the fractionation, per thousand. In the heaviest elements the nucleus's size matters more.

| Element | Atoms | Nearest neighbour (Å) | K at 20 K (meV) | K at 300 K | K at 600 K | Force constant (N/m) | 1000 ln β at 300 K | At 600 K |
| --- | --- | --- | --- | --- | --- | --- | --- | --- |
| K | 1 | 3.417 | 6.381 | 39.141 | 77.738 | 11 | 0.35 | 0.09 |
| K | 1 | 3.431 | 6.732 | 39.184 | 77.759 | 13 | 0.39 | 0.10 |
| K | 1 | 3.431 | 6.493 | 39.154 | 77.745 | 12 | 0.36 | 0.09 |
| Br | 1 | 2.671 | 7.996 | 39.565 | 77.953 | 50 | 0.38 | 0.09 |
| Br | 1 | 2.684 | 8.030 | 39.553 | 77.947 | 50 | 0.37 | 0.09 |
| Br | 1 | 2.691 | 7.905 | 39.546 | 77.943 | 49 | 0.37 | 0.09 |
| Br | 1 | 2.687 | 7.992 | 39.561 | 77.951 | 50 | 0.37 | 0.09 |
| Br | 1 | 2.862 | 8.660 | 39.523 | 77.930 | 47 | 0.36 | 0.09 |
| Br | 1 | 2.678 | 8.222 | 39.583 | 77.962 | 52 | 0.38 | 0.10 |
| Br | 1 | 2.714 | 8.099 | 39.519 | 77.929 | 47 | 0.35 | 0.09 |
| Br | 1 | 2.667 | 8.542 | 39.639 | 77.990 | 55 | 0.41 | 0.10 |
| Br | 1 | 2.677 | 8.186 | 39.580 | 77.960 | 51 | 0.38 | 0.10 |
| Br | 1 | 2.626 | 8.585 | 39.703 | 78.023 | 59 | 0.44 | 0.11 |
| Br | 1 | 2.674 | 8.361 | 39.597 | 77.969 | 52 | 0.39 | 0.10 |
| Br | 1 | 2.863 | 8.657 | 39.523 | 77.930 | 47 | 0.36 | 0.09 |
| Br | 1 | 2.627 | 8.560 | 39.703 | 78.023 | 59 | 0.44 | 0.11 |
| Br | 1 | 2.680 | 8.238 | 39.580 | 77.960 | 51 | 0.38 | 0.10 |
| Br | 1 | 2.682 | 8.208 | 39.570 | 77.955 | 51 | 0.38 | 0.10 |
| Br | 1 | 2.691 | 7.938 | 39.545 | 77.943 | 49 | 0.37 | 0.09 |
| Br | 1 | 2.653 | 8.423 | 39.641 | 77.991 | 55 | 0.41 | 0.10 |
| Br | 1 | 2.673 | 8.348 | 39.604 | 77.973 | 53 | 0.40 | 0.10 |
| Br | 1 | 2.680 | 7.872 | 39.528 | 77.934 | 48 | 0.36 | 0.09 |
| Br | 1 | 2.670 | 7.995 | 39.562 | 77.952 | 50 | 0.38 | 0.09 |
| Br | 1 | 2.645 | 8.568 | 39.672 | 78.007 | 57 | 0.43 | 0.11 |
| Br | 1 | 2.682 | 8.013 | 39.554 | 77.947 | 50 | 0.37 | 0.09 |
| Br | 1 | 2.706 | 8.118 | 39.533 | 77.936 | 48 | 0.36 | 0.09 |
| Br | 1 | 2.630 | 8.507 | 39.691 | 78.017 | 59 | 0.44 | 0.11 |
| Br | 1 | 2.671 | 8.550 | 39.629 | 77.985 | 55 | 0.41 | 0.10 |
| Br | 1 | 2.679 | 8.159 | 39.568 | 77.954 | 51 | 0.38 | 0.10 |
| Br | 1 | 2.679 | 8.399 | 39.606 | 77.973 | 53 | 0.40 | 0.10 |
| Br | 1 | 2.692 | 7.912 | 39.545 | 77.943 | 49 | 0.37 | 0.09 |
| Np | 1 | 2.671 | 9.858 | 39.974 | 78.160 | 228 | not calculated | not calculated |
| Np | 1 | 2.645 | 10.979 | 40.248 | 78.300 | 281 | not calculated | not calculated |
| Np | 1 | 2.670 | 9.840 | 39.968 | 78.157 | 227 | not calculated | not calculated |
| Np | 1 | 2.677 | 10.853 | 40.209 | 78.280 | 273 | not calculated | not calculated |
| Np | 1 | 2.626 | 11.584 | 40.437 | 78.396 | 317 | not calculated | not calculated |

### Limits

As a test, six supercells were drawn from the harmonic phonons' own distribution of displacements, with zero-point motion. This is the rms force that the harmonic constants miss in them, as a share of the whole, at the first of 100, 300 and 600 K where it passes 40%. A large share need not shift an element's mean frequency much.

| T (K) | All atoms of S15 | K | Br | Np |
| --- | --- | --- | --- | --- |
| 100 | 26% | 46% | 30% | 20% |
| 300 | 49% | 72% | 53% | 36% |

The motion is harmonic, so the peaks are symmetric. These values have no error bar of their own. For these phonons DFT's structure of S15 was relaxed afresh in PET-OMat, which changed it by 32.8% in volume and up to 2.06 Å in an atom's place. The phonons are those of the result, which can differ from the search's structure too. The potential has no spins, so magnetic order, its heat capacity and its coupling to the lattice are left out. In S15 49% of the rms force at 300 K isn't harmonic, so its values at that temperature and above are rough. For K in S15 46% of the rms force isn't harmonic at 100 K, so that element's motion is rough from there. No separate long-range electric term is added to the phonons, so the splitting of longitudinal from transverse optical modes is missing at Γ and rough near it. The K–Br shell has no clear end, as the next distance after 4.178 Å is 4.727 Å.
